# Simulated properties of KAsPo3, polymorph S55

The nominal charges in KAsPo3 are K +1, As +5 and Po -2. A structure search gave the polymorphs and their orderings their names. PET-MAD and PET-OMat are open learned potentials, and are named wherever they're used. These logs supplement a report on the compound, whose other calculations supply the inputs that aren't derived here.

S55, an ordered state, as relaxed in r²SCAN+rVV10 with no U, in fractional coordinates:
P1; a 7.869, b 9.338, c 10.877, α 87.7, β 85.8, γ 78.6
K 0.641 0.738 0.979
K 0.149 0.802 0.474
K 0.349 0.269 0.018
K 0.832 0.232 0.530
Po 0.130 0.404 0.311
Po 0.019 0.102 0.212
Po 0.449 0.950 0.268
Po 0.877 0.586 0.690
Po 0.977 0.896 0.790
Po 0.552 0.045 0.729
Po 0.524 0.252 0.312
Po 0.726 0.536 0.273
Po 0.240 0.664 0.175
Po 0.483 0.745 0.678
Po 0.280 0.459 0.719
Po 0.769 0.336 0.841
As 0.759 0.798 0.363
As 0.916 0.842 0.167
As 0.237 0.195 0.636
As 0.089 0.150 0.835
K has 8 Po at 3.49–4.21 Å; As has 2 Po at 2.74–2.83 Å; As–As contacts of 2.44–2.45 Å; Po–Po contacts of 3.03–3.23 Å.
By those neighbours, the K polyhedra share corners and edges with one another and form a three-dimensional network; no two As share an anion. All the bonds between cations and anions together form a three-dimensional network.

A calculation below may use another cell or other axes, or relax the structure again.

## Thermal conductivity of the lattice of polymorph S55

The potential here is PET-MAD (pet-mad-s v1.6.0), an open one that learned r²SCAN and covers these elements. It has no spin–orbit coupling, and no bar covers that. Po is given a mass of 208.98, and the heat and damage of radioactive decay are left out.

Phonons carry heat in two ways. Each mode travels as a particle until it is scattered, which gives κ = Σ c·v·v·τ/V from its heat capacity c, group velocity v and lifetime τ. Where branches lie closer together than their widths, heat also passes between them like a wave. That second part, the coherence, comes from the terms of the Green–Kubo formula that join two different branches at one wave vector, each weighted by a Lorentzian of their difference in frequency with the sum of their widths. It is negligible in simple crystals, but its share grows with temperature, and it can dominate in large or soft cells. Both need the modes' widths, and so the cubic part of the energy.

### Polymorph S55

The structure (20 atoms in the primitive cell) is at rest in the potential, and its harmonic constants come from a supercell of 140 atoms.

#### How anharmonic it is

Six supercells were drawn at each temperature from the harmonic phonons' own distribution of displacements, with zero-point motion and without modes under 0.3 THz. The measure is the rms of the force that the harmonic constants miss, over the rms of the whole force. Perturbation theory is taken here to be rough where that passes 0.4.

| T (K) | All atoms | K | As | Po |
| --- | --- | --- | --- | --- |
| 100 | 0.227 | 0.247 | 0.207 | 0.242 |
| 300 | 0.345 | 0.377 | 0.281 | 0.376 |
| 600 | 0.520 | 0.530 | 0.420 | 0.562 |

#### Third-order force constants

Each atom of the primitive cell was moved by ±0.03 Å along each axis, together with each atom within 6.64 Å of it, in a supercell of 80 atoms. That took 19,080 supercells. From the force F on a third atom, Φ = −[F(+,+) − F(+,−) − F(−,+) + F(−,−)]/(4h²), where h is the step. The constants were kept for the 6,938 ordered sets of three atoms, the first in the primitive cell, that all lie within that range of one another. They should not depend on the order of the three, and averaging over the orders changed them by 0.36%. They should also sum to zero over any one atom, since moving the whole crystal costs nothing. The cut-off breaks that rule slightly, and restoring it changed them by 3.64%.

#### Widths

A mode decays into two others, or merges with one, at a rate given by the golden rule, and its width is that rate over 2π. The sum runs over a mesh of 315 wave vectors, of which 158 are distinct, with tetrahedra for the conservation of energy. Natural isotopes add a width that doesn't depend on temperature. Widths here are full widths in THz, and a lifetime is τ = 1/(2π × width). These are the optical modes at Γ. The rule fails for a mode that is wider than its frequency, and overstates the isotopes' width in a flat branch. No separate long-range electric term is added to the phonons, so the splitting of longitudinal from transverse optical modes is missing at Γ and rough near it.

| Mode | THz | Width at 100 K | 300 K | 600 K | From isotopes | Lifetime at 300 K (ps) |
| --- | --- | --- | --- | --- | --- | --- |
| 4 | 0.28 | 0.0321 | 0.0987 | 0.1979 | 0.0000 | 1.61 |
| 5 | 0.41 | 0.0307 | 0.0935 | 0.1873 | 0.0000 | 1.70 |
| 6 | 0.64 | 0.0707 | 0.2156 | 0.4319 | 0.0000 | 0.738 |
| 7 | 0.72 | 0.0605 | 0.1841 | 0.3686 | 0.0000 | 0.865 |
| 8 | 0.86 | 0.0908 | 0.2780 | 0.5570 | 0.0000 | 0.573 |
| 9 | 0.91 | 0.0321 | 0.0981 | 0.1966 | 0.0000 | 1.62 |
| 10 | 0.96 | 0.0539 | 0.1665 | 0.3340 | 0.0000 | 0.956 |
| 11 | 0.97 | 0.0494 | 0.1546 | 0.3105 | 0.0000 | 1.03 |
| 12 | 1.05 | 0.0889 | 0.2743 | 0.5501 | 0.0000 | 0.580 |
| 13 | 1.10 | 0.0627 | 0.1950 | 0.3914 | 0.0000 | 0.816 |
| 14 | 1.16 | 0.0439 | 0.1366 | 0.2742 | 0.0000 | 1.16 |
| 15 | 1.18 | 0.0710 | 0.2174 | 0.4358 | 0.0000 | 0.732 |
| 16 | 1.23 | 0.0634 | 0.1931 | 0.3868 | 0.0000 | 0.824 |
| 17 | 1.31 | 0.0798 | 0.2441 | 0.4892 | 0.0000 | 0.652 |
| 18 | 1.33 | 0.0397 | 0.1224 | 0.2455 | 0.0000 | 1.30 |
| 19 | 1.37 | 0.0860 | 0.2633 | 0.5276 | 0.0000 | 0.604 |
| 20 | 1.37 | 0.0738 | 0.2246 | 0.4498 | 0.0000 | 0.709 |
| 21 | 1.44 | 0.0657 | 0.1998 | 0.4002 | 0.0000 | 0.796 |
| 22 | 1.45 | 0.0696 | 0.2116 | 0.4238 | 0.0000 | 0.752 |
| 23 | 1.61 | 0.1392 | 0.4215 | 0.8438 | 0.0000 | 0.378 |
| 24 | 1.63 | 0.1059 | 0.3207 | 0.6419 | 0.0000 | 0.496 |
| 25 | 1.65 | 0.0660 | 0.2003 | 0.4011 | 0.0000 | 0.794 |
| 26 | 1.67 | 0.0663 | 0.1991 | 0.3984 | 0.0000 | 0.799 |
| 27 | 1.80 | 0.0897 | 0.2713 | 0.5430 | 0.0000 | 0.587 |
| 28 | 1.81 | 0.0685 | 0.2070 | 0.4142 | 0.0000 | 0.769 |
| 29 | 1.83 | 0.0712 | 0.2141 | 0.4284 | 0.0000 | 0.743 |
| 30 | 1.85 | 0.0728 | 0.2192 | 0.4387 | 0.0000 | 0.726 |
| 31 | 1.85 | 0.0944 | 0.2856 | 0.5717 | 0.0001 | 0.557 |
| 32 | 1.92 | 0.0598 | 0.1799 | 0.3599 | 0.0000 | 0.885 |
| 33 | 1.97 | 0.1604 | 0.4832 | 0.9669 | 0.0007 | 0.329 |
| 34 | 2.12 | 0.0885 | 0.2664 | 0.5330 | 0.0002 | 0.597 |
| 35 | 2.13 | 0.0941 | 0.2823 | 0.5647 | 0.0001 | 0.563 |
| 36 | 2.16 | 0.1240 | 0.3746 | 0.7499 | 0.0007 | 0.424 |
| 37 | 2.18 | 0.0868 | 0.2618 | 0.5239 | 0.0006 | 0.607 |
| 38 | 2.24 | 0.1252 | 0.3781 | 0.7568 | 0.0012 | 0.420 |
| 39 | 2.28 | 0.1260 | 0.3795 | 0.7593 | 0.0005 | 0.419 |
| 40 | 2.37 | 0.1345 | 0.4083 | 0.8177 | 0.0013 | 0.389 |
| 41 | 2.40 | 0.1165 | 0.3521 | 0.7049 | 0.0012 | 0.450 |
| 42 | 2.42 | 0.1061 | 0.3201 | 0.6406 | 0.0044 | 0.491 |
| 43 | 2.47 | 0.1125 | 0.3417 | 0.6843 | 0.0040 | 0.460 |
| 44 | 2.49 | 0.1557 | 0.4694 | 0.9394 | 0.0017 | 0.338 |
| 45 | 2.58 | 0.1756 | 0.5257 | 1.0513 | 0.0024 | 0.301 |
| 46 | 2.63 | 0.1145 | 0.3399 | 0.6792 | 0.0002 | 0.468 |
| 47 | 3.42 | 0.2254 | 0.6516 | 1.2985 | 0.0375 | 0.231 |
| 48 | 3.43 | 0.1921 | 0.5551 | 1.1062 | 0.0186 | 0.277 |
| 49 | 3.54 | 0.2003 | 0.5762 | 1.1477 | 0.0575 | 0.251 |
| 50 | 3.56 | 0.1725 | 0.4959 | 0.9878 | 0.0354 | 0.300 |
| 51 | 4.07 | 0.0393 | 0.1150 | 0.2295 | 0.0000 | 1.38 |
| 52 | 4.07 | 0.0400 | 0.1177 | 0.2350 | 0.0000 | 1.35 |
| 53 | 4.32 | 0.0172 | 0.0498 | 0.0993 | 0.0000 | 3.19 |
| 54 | 4.33 | 0.0174 | 0.0503 | 0.1003 | 0.0000 | 3.16 |
| 55 | 4.45 | 0.0400 | 0.1147 | 0.2285 | 0.0001 | 1.39 |
| 56 | 4.46 | 0.0723 | 0.2042 | 0.4061 | 0.0000 | 0.779 |
| 57 | 4.65 | 0.0468 | 0.1340 | 0.2667 | 0.0000 | 1.19 |
| 58 | 4.67 | 0.0442 | 0.1272 | 0.2533 | 0.0001 | 1.25 |
| 59 | 6.96 | 0.0145 | 0.0371 | 0.0729 | 0.0000 | 4.29 |
| 60 | 6.97 | 0.0125 | 0.0320 | 0.0629 | 0.0000 | 4.98 |

Over the whole mesh at 300 K, with the branches numbered by frequency and the means weighted by heat capacity:

| Branch | Mean THz | Heat capacity (kJ/(m³ K)) | Mean speed (km/s) | Mean width (THz) | Particle conductivity (mW/(m K)) |
| --- | --- | --- | --- | --- | --- |
| 1 | 0.41 | 13.9 | 1.299 | 0.1158 | 42.0 |
| 2 | 0.49 | 14.3 | 1.221 | 0.1315 | 26.1 |
| 3 | 0.55 | 15.6 | 0.973 | 0.1210 | 15.4 |
| 4 | 0.62 | 15.7 | 0.784 | 0.1356 | 14.7 |
| 5 | 0.68 | 15.8 | 0.607 | 0.1372 | 5.7 |
| 6 | 0.75 | 15.8 | 0.480 | 0.1351 | 2.7 |
| 7 | 0.79 | 15.8 | 0.457 | 0.1528 | 2.5 |
| 8 | 0.84 | 15.8 | 0.349 | 0.1560 | 1.2 |
| 9 | 0.89 | 15.8 | 0.362 | 0.1659 | 1.0 |
| 10 | 0.93 | 15.8 | 0.409 | 0.1562 | 1.3 |
| 11 | 0.97 | 15.8 | 0.404 | 0.1608 | 1.2 |
| 12 | 1.02 | 15.8 | 0.351 | 0.1685 | 1.1 |
| 13 | 1.06 | 15.8 | 0.319 | 0.1702 | 0.8 |
| 14 | 1.10 | 15.8 | 0.310 | 0.1693 | 0.7 |
| 15 | 1.15 | 15.8 | 0.337 | 0.1784 | 0.8 |
| 16 | 1.19 | 15.8 | 0.380 | 0.1869 | 1.0 |
| 17 | 1.24 | 15.8 | 0.433 | 0.2195 | 1.0 |
| 18 | 1.29 | 15.8 | 0.396 | 0.2050 | 0.9 |
| 19 | 1.34 | 15.8 | 0.409 | 0.2209 | 0.9 |
| 20 | 1.37 | 15.8 | 0.372 | 0.2104 | 0.8 |
| 21 | 1.43 | 15.8 | 0.305 | 0.2278 | 0.4 |
| 22 | 1.48 | 15.8 | 0.319 | 0.2200 | 0.5 |
| 23 | 1.53 | 15.8 | 0.323 | 0.2336 | 0.5 |
| 24 | 1.56 | 15.8 | 0.328 | 0.2165 | 0.5 |
| 25 | 1.64 | 15.8 | 0.366 | 0.2457 | 0.6 |
| 26 | 1.67 | 15.8 | 0.357 | 0.2218 | 0.6 |
| 27 | 1.72 | 15.8 | 0.312 | 0.2258 | 0.5 |
| 28 | 1.76 | 15.7 | 0.315 | 0.2322 | 0.5 |
| 29 | 1.80 | 15.7 | 0.270 | 0.2465 | 0.3 |
| 30 | 1.84 | 15.7 | 0.247 | 0.2349 | 0.3 |
| 31 | 1.87 | 15.7 | 0.224 | 0.2497 | 0.2 |
| 32 | 1.92 | 15.7 | 0.245 | 0.2446 | 0.3 |
| 33 | 2.00 | 15.7 | 0.232 | 0.4543 | 0.1 |
| 34 | 2.09 | 15.7 | 0.189 | 0.3115 | 0.1 |
| 35 | 2.14 | 15.7 | 0.185 | 0.3267 | 0.1 |
| 36 | 2.18 | 15.7 | 0.151 | 0.3332 | 0.1 |
| 37 | 2.21 | 15.7 | 0.149 | 0.3642 | 0.1 |
| 38 | 2.25 | 15.7 | 0.148 | 0.3965 | 0.1 |
| 39 | 2.30 | 15.7 | 0.160 | 0.3543 | 0.1 |
| 40 | 2.34 | 15.7 | 0.186 | 0.3480 | 0.1 |
| 41 | 2.38 | 15.7 | 0.166 | 0.3647 | 0.1 |
| 42 | 2.42 | 15.7 | 0.160 | 0.3571 | 0.1 |
| 43 | 2.46 | 15.6 | 0.155 | 0.4067 | 0.1 |
| 44 | 2.50 | 15.6 | 0.177 | 0.4128 | 0.1 |
| 45 | 2.54 | 15.6 | 0.191 | 0.4296 | 0.1 |
| 46 | 2.61 | 15.6 | 0.246 | 0.4409 | 0.1 |
| 47 | 3.42 | 15.5 | 0.067 | 0.6276 | 0.0 |
| 48 | 3.46 | 15.5 | 0.091 | 0.6252 | 0.0 |
| 49 | 3.54 | 15.4 | 0.063 | 0.5980 | 0.0 |
| 50 | 3.56 | 15.4 | 0.069 | 0.5441 | 0.0 |
| 51 | 4.10 | 15.3 | 0.236 | 0.0985 | 0.5 |
| 52 | 4.11 | 15.3 | 0.253 | 0.0977 | 0.6 |
| 53 | 4.28 | 15.2 | 0.154 | 0.0559 | 0.4 |
| 54 | 4.29 | 15.2 | 0.138 | 0.0578 | 0.3 |
| 55 | 4.47 | 15.2 | 0.101 | 0.1271 | 0.1 |
| 56 | 4.48 | 15.2 | 0.114 | 0.1647 | 0.1 |
| 57 | 4.63 | 15.1 | 0.130 | 0.1322 | 0.1 |
| 58 | 4.65 | 15.1 | 0.116 | 0.1226 | 0.1 |
| 59 | 6.96 | 14.3 | 0.009 | 0.0364 | 0.0 |
| 60 | 6.97 | 14.3 | 0.005 | 0.0335 | 0.0 |

The heat capacity comes to 0.933 MJ/(m³ K), and the last column to 0.130 W/(m K). The mean mode moves at 0.30 km/s and has a width of 0.25 THz, against a mean spacing between branches of 6.97/60 = 0.12 THz. Weighted by the particle conductivity, the median speed is 2.46 km/s, the median lifetime 1.9 ps and the median mean free path 5.3 nm.

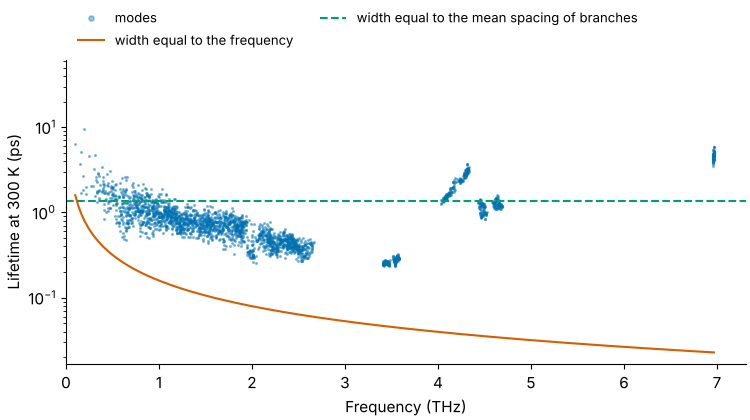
The lifetimes at 300 K of 2,500 modes of S55, picked at random from the mesh's distinct wave vectors. Modes below the dashed line overlap their neighbours, as do some above it where branches crowd. Below the solid line a mode would hardly oscillate, and none of those drawn lies there.

#### The conductivity

Conductivities are in W/(m K). x, y and z are the Cartesian axes in which the conventional cell's unit vectors are a = (1.000, 0.024, −0.002), b = (0.161, 0.987, 0.005), c = (0.092, 0.205, 0.974).

| T (K) | xx | yy | zz | yz | xz | xy | Mean as particles | Mean between branches | Mean in total | Width ÷ frequency, capped at 100%, mean by heat capacity |
| --- | --- | --- | --- | --- | --- | --- | --- | --- | --- | --- |
| 50 | 1.314 | 1.051 | 0.360 | 0.005 | 0.130 | −0.085 | 0.828 | 0.081 | 0.908 | 2.6% |
| 100 | 0.709 | 0.582 | 0.215 | −0.001 | 0.070 | −0.039 | 0.395 | 0.106 | 0.502 | 4.9% |
| 150 | 0.521 | 0.437 | 0.169 | −0.002 | 0.052 | −0.025 | 0.262 | 0.114 | 0.375 | 7.2% |
| 200 | 0.427 | 0.364 | 0.146 | −0.002 | 0.043 | −0.017 | 0.196 | 0.117 | 0.312 | 9.6% |
| 300 | 0.333 | 0.291 | 0.122 | −0.002 | 0.033 | −0.010 | 0.130 | 0.118 | 0.248 | 14.3% |
| 400 | 0.284 | 0.252 | 0.110 | −0.002 | 0.028 | −0.006 | 0.098 | 0.118 | 0.215 | 19.0% |
| 500 | 0.253 | 0.227 | 0.102 | −0.002 | 0.024 | −0.004 | 0.078 | 0.116 | 0.194 | 23.7% |
| 600 | 0.231 | 0.210 | 0.097 | −0.001 | 0.022 | −0.002 | 0.065 | 0.114 | 0.179 | 28.4% |
| 750 | 0.208 | 0.191 | 0.092 | −0.001 | 0.019 | −0.001 | 0.052 | 0.111 | 0.163 | 35.4% |
| 900 | 0.191 | 0.178 | 0.087 | 0.000 | 0.017 | −0.001 | 0.043 | 0.109 | 0.152 | 42.3% |

At 300 K the principal values are 0.117, 0.289 and 0.340, and the terms between branches give 48% of the mean. From 300 to 600 K the mean goes as T to the power −0.47, where particles with a classical heat capacity would give −1. The value at 50 K hangs on few modes, and is the least sure.

With the heat capacity C, the mean conductivity gives the diffusivity κ/C, which sets how fast a change of temperature spreads, and the effusivity √(κC), which sets how much heat a surface takes up.

| T (K) | κ (W/(m K)) | C (MJ/(m³ K)) | Diffusivity (mm²/s) | Effusivity (W √s/(m² K)) |
| --- | --- | --- | --- | --- |
| 100 | 0.502 | 0.841 | 0.597 | 650 |
| 300 | 0.248 | 0.933 | 0.266 | 480 |
| 600 | 0.179 | 0.944 | 0.190 | 410 |

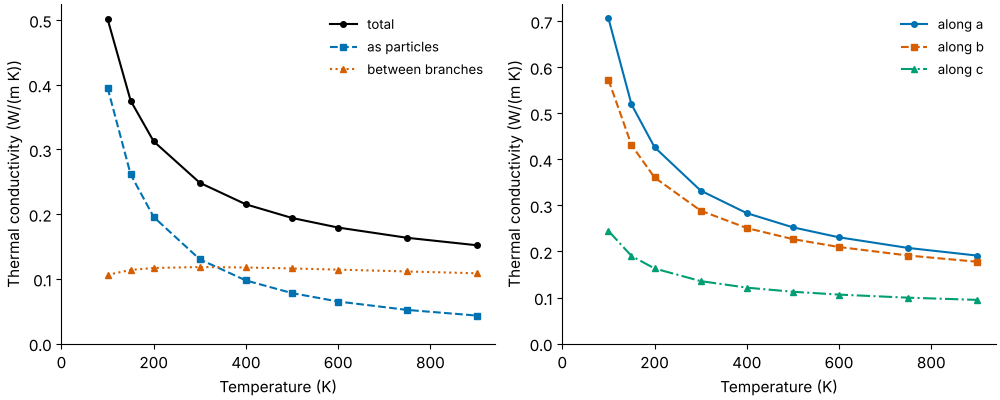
The lattice's thermal conductivity of S55, from the first run (on a mesh, with Lorentzian lines), as the mean over directions with its two parts (left), and in total along the conventional cell's axes (right).

#### Which phonons carry it

| Frequency (THz) | Particle conductivity at 300 K (mW/(m K)) |
| --- | --- |
| 0.00 to 0.35 | 57.7 |
| 0.35 to 0.70 | 45.0 |
| 0.70 to 1.05 | 12.3 |
| 1.05 to 1.39 | 6.3 |
| 1.39 to 1.74 | 3.8 |
| 1.74 to 2.09 | 1.8 |
| 2.09 to 2.44 | 0.7 |
| 2.44 to 2.79 | 0.4 |
| 2.79 to 3.14 | 0.0 |
| 3.14 to 3.48 | 0.0 |
| 3.48 to 3.83 | 0.0 |
| 3.83 to 4.18 | 1.1 |
| 4.18 to 4.53 | 0.9 |
| 4.53 to 4.88 | 0.2 |
| 4.88 to 5.23 | 0.0 |
| 5.23 to 5.57 | 0.0 |
| 5.57 to 5.92 | 0.0 |
| 5.92 to 6.27 | 0.0 |
| 6.27 to 6.62 | 0.0 |
| 6.62 to 6.97 | 0.0 |

| Mean free path up to (nm) | Share of the particle conductivity |
| --- | --- |
| 0.12 | 0.8% |
| 0.24 | 3.3% |
| 0.48 | 9.4% |
| 0.96 | 17.6% |
| 1.9 | 25.3% |
| 3.9 | 38.8% |
| 7.7 | 62.4% |
| 15 | 83.2% |
| 31 | 95.8% |

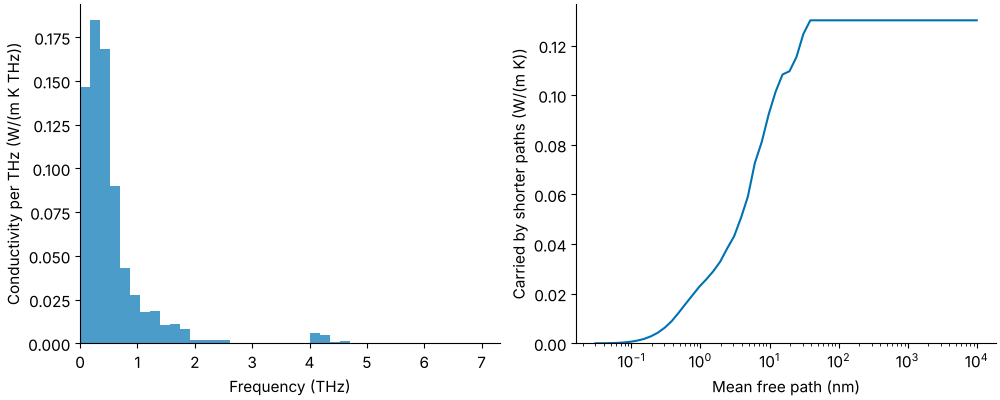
Which phonons of S55 carry the particle part of the conductivity at 300 K, by frequency (left) and accumulated over mean free path (right). Half of it comes from under 0.4 THz, and half from paths shorter than 5.3 nm.

Walls a distance L apart add a rate of about v/L to each mode. This is the mean conductivity with them, taking the terms between branches as unchanged, beside that of an isotopically pure crystal.

| T (K) | Large crystal | L = 10 nm | L = 30 nm | L = 100 nm | L = 1,000 nm | No isotopes |
| --- | --- | --- | --- | --- | --- | --- |
| 100 | 0.502 | 0.276 | 0.356 | 0.430 | 0.492 | 0.502 |
| 300 | 0.248 | 0.202 | 0.224 | 0.239 | 0.247 | 0.249 |
| 600 | 0.179 | 0.163 | 0.172 | 0.177 | 0.179 | 0.179 |

#### Convergence

At 300 K, as means over directions in W/(m K):

| Run | Wave vectors | Range of the constants (Å) | As particles | Between branches | Total |
| --- | --- | --- | --- | --- | --- |
| Main | 315 | 6.64 | 0.130 | 0.118 | 0.248 |
| Coarser mesh | 140 | 6.64 | 0.125 | 0.119 | 0.244 |
| Coarser mesh and shorter range | 140 | 5.36 | 0.481 | 0.115 | 0.596 |

The potential was tested against r²SCAN+rVV10 in a cell of 20 atoms of S55, at rest and with every atom moved at random by about 0.06 Å along each axis, one way and then the opposite way. The part of the forces that changes sign is harmonic, and the part that keeps its sign is anharmonic.

| Part | DFT's rms force (eV/Å) | The potential's over DFT's, by least squares | Rms miss |
| --- | --- | --- | --- |
| Harmonic | 0.3169 | 0.90 | 15% |
| Anharmonic | 0.0713 | 0.93 | 32% |

The runs' differences give an error bar on the mean at 300 K. Where the finer mesh gives more, what a mesh misses is taken to go as its spacing. The particle part goes as the harmonic constants to the power 3.5, over the square of the cubic ones, and the coherence roughly as the root of the harmonic ones. Scaling each set to match DFT's forces gives the last two rows.

| Source | Arithmetic | Change (W/(m K)) |
| --- | --- | --- |
| Mesh, carried on to an endless one | (0.248 − 0.244)/(∛(315/140) − 1) | 0.013 |
| Range of the constants | 0.596 − 0.244 | 0.352 |
| The potential against DFT, in the particle part | 0.130 × (0.93²/0.90^3.5 − 1) | 0.033 |
| The potential against DFT, in the coherence | 0.118 × (1/√0.90 − 1) | 0.006 |

The root of the sum of their squares is 0.354 W/(m K).

A finite mesh misses the longest sound waves, and relaxation times treat collisions that keep the crystal momentum as if they resisted the flow. Both tend to make the value too low, and leaving out four-phonon scattering and defects makes it too high.

### The polymorph's values

At 300 K the mean is 0.2 ± 0.4 W/(m K). That bar is the mean's alone, and covers the mesh and the range of the third-order constants, and the potential's difference from DFT. It doesn't cover the harmonic supercell's size, four-phonon scattering, the shift of frequencies with temperature or defects, which may matter more.

At 300 K S55 conducts 0.332, 0.289 and 0.136 W/(m K) along its conventional axes a, b and c. Half of its particle part comes from mean free paths under 5.3 nm, and grains of 30 nm would bring the mean down to 0.224 W/(m K).

In S55 a shorter range for the third-order constants changes the value by 144%, so it isn't converged in that range. In S55 the modes' widths at 300 K average 14% of their frequencies, counting none as over 100%, and modes wider than their frequency hold 0.0% of the heat capacity. The theory takes the widths to be small, so the value is far rougher than its bar. For these phonons DFT's structure of S55 was relaxed afresh in PET-MAD, which changed it by 11.5% in volume and up to 1.04 Å in an atom's place. The phonons are those of the result, which can differ from the search's structure too. With the force constants interpolated between the supercell's own wave vectors, S55 has imaginary modes down to 0.54i THz, which are left out of any sum that meets them. At q = (0, 0, 1/2) in the conventional cell's reciprocal axes, interpolation gives 0.54i THz, and a supercell that holds that wave vector gives 0.23 THz. So that mode is an artefact of the interpolation. False softness tends to overstate the atoms' thermal motion, and makes other values that hang on the lowest modes less sure. In S55 52% of the rms force at 600 K isn't harmonic, so its values at that temperature and above are rough. No separate long-range electric term is added to the phonons, so the splitting of longitudinal from transverse optical modes is missing at Γ and rough near it. The values are for a perfect crystal, and assume that the phase survives at each temperature.



## Powder patterns and thermal motion of polymorph S55

DFT here is VASP in r²SCAN+rVV10.

The potential here is PET-MAD (pet-mad-s v1.6.0), an open one that learned r²SCAN and covers these elements. It has no spin–orbit coupling, and no bar covers that. Po is given a mass of 208.98, and the heat and damage of radioactive decay are left out.

A powder pattern is how a laboratory would recognise the phase. The lines' places follow from the cell by Bragg's law, λ = 2d sin θ, and their strengths from the structure factor F = Σ f·exp(−2π² g·U·g)·exp(2πi g·r), summed over the atoms. Here g is the reciprocal vector of length 1/d, r an atom's place, U its tensor of mean square displacements, and f its scattering strength. For X-rays f starts at the atomic number and falls with sin θ/λ, and for neutrons it's a fixed length, which doesn't grow with the atomic number. Both come from standard tables for neutral, natural atoms. The wavelength is set to λ = 1.5406 Å (copper Kα₁) throughout.

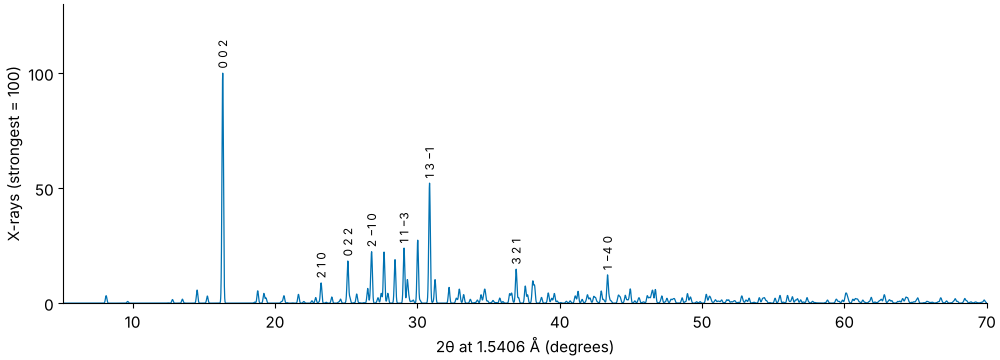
The calculated powder pattern of S55, for X-rays. Lines are given a full width of 0.12°, and some strong peaks are labelled, in the conventional cell of S55, by the reflection that adds the most at their top.

### Polymorph S55

DFT's static cell, in P1, has a = 7.869, b = 9.338 and c = 10.877 Å, with α = 87.7°, β = 85.8° and γ = 78.6°. No thermal expansion could be calculated for it, so that cell is used, and a warm sample's lines would shift.

#### Thermal motion

An atom of mass m has U = Σ E·e·e*/(m·ω²), averaged over the mesh's wave vectors and summed over the branches, where E is a mode's energy with its zero-point part and e the atom's part of its eigenvector. These come from PET-MAD's harmonic phonons, on a mesh of 12×10×8. A finite mesh misses a little of the longest waves' motion. At 300 K the distinct sites have the following, in Å², with B = 8π²U for the mean.

| Element and Wyckoff letter | x | y | z | Least U | Middle | Greatest | Mean U | B |
| --- | --- | --- | --- | --- | --- | --- | --- | --- |
| K a | 0.6406 | 0.7384 | 0.9793 | 0.0324 | 0.0485 | 0.0627 | 0.0479 | 3.78 |
| K a | 0.1491 | 0.8019 | 0.4741 | 0.0317 | 0.0486 | 0.0581 | 0.0461 | 3.64 |
| K a | 0.3493 | 0.2689 | 0.0184 | 0.0327 | 0.0532 | 0.0705 | 0.0521 | 4.12 |
| K a | 0.8321 | 0.2316 | 0.5300 | 0.0315 | 0.0489 | 0.0560 | 0.0455 | 3.59 |
| As a | 0.7591 | 0.7982 | 0.3632 | 0.0228 | 0.0307 | 0.0470 | 0.0335 | 2.65 |
| As a | 0.9161 | 0.8421 | 0.1671 | 0.0236 | 0.0258 | 0.0462 | 0.0319 | 2.52 |
| As a | 0.2373 | 0.1948 | 0.6357 | 0.0227 | 0.0298 | 0.0463 | 0.0329 | 2.60 |
| As a | 0.0895 | 0.1496 | 0.8347 | 0.0241 | 0.0260 | 0.0456 | 0.0319 | 2.52 |
| Po a | 0.1299 | 0.4045 | 0.3113 | 0.0242 | 0.0266 | 0.0497 | 0.0335 | 2.65 |
| Po a | 0.0195 | 0.1021 | 0.2118 | 0.0226 | 0.0245 | 0.0405 | 0.0292 | 2.31 |
| Po a | 0.4490 | 0.9504 | 0.2681 | 0.0212 | 0.0227 | 0.0442 | 0.0293 | 2.32 |
| Po a | 0.8771 | 0.5858 | 0.6899 | 0.0243 | 0.0272 | 0.0511 | 0.0342 | 2.70 |
| Po a | 0.9772 | 0.8958 | 0.7901 | 0.0233 | 0.0252 | 0.0414 | 0.0300 | 2.37 |
| Po a | 0.5522 | 0.0450 | 0.7293 | 0.0218 | 0.0230 | 0.0435 | 0.0294 | 2.32 |
| Po a | 0.5241 | 0.2516 | 0.3116 | 0.0237 | 0.0253 | 0.0444 | 0.0312 | 2.46 |
| Po a | 0.7259 | 0.5360 | 0.2726 | 0.0207 | 0.0275 | 0.0617 | 0.0366 | 2.89 |
| Po a | 0.2403 | 0.6644 | 0.1753 | 0.0212 | 0.0227 | 0.0487 | 0.0309 | 2.44 |
| Po a | 0.4833 | 0.7447 | 0.6780 | 0.0244 | 0.0259 | 0.0472 | 0.0325 | 2.57 |
| Po a | 0.2798 | 0.4586 | 0.7189 | 0.0206 | 0.0265 | 0.0592 | 0.0354 | 2.80 |
| Po a | 0.7686 | 0.3356 | 0.8408 | 0.0212 | 0.0226 | 0.0488 | 0.0309 | 2.44 |

| T (K) | Mean U of K | Mean U of As | Mean U of Po |
| --- | --- | --- | --- |
| 0 | 0.0059 | 0.0028 | 0.0020 |
| 100 | 0.0169 | 0.0113 | 0.0108 |
| 200 | 0.0322 | 0.0218 | 0.0213 |
| 300 | 0.0479 | 0.0326 | 0.0319 |
| 400 | 0.0637 | 0.0433 | 0.0425 |
| 600 | 0.0953 | 0.0648 | 0.0638 |
| 900 | 0.1428 | 0.0972 | 0.0956 |

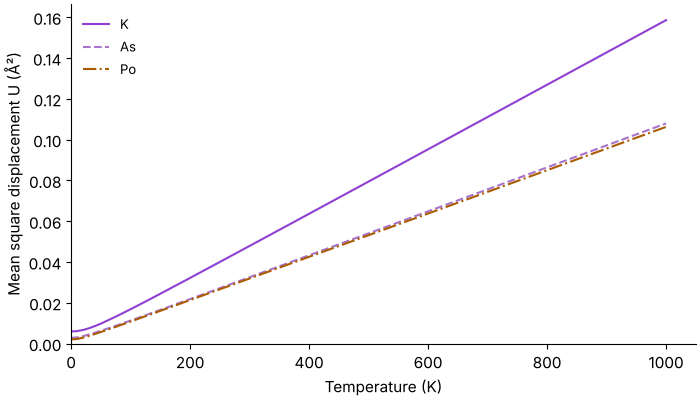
The harmonic mean square displacement along one direction in S55, averaged over directions and over each element's atoms. What remains at 0 K is zero-point motion.

#### The strongest X-ray line, worked through

For 0 0 2, d = 5.4224 Å, so 2θ = 16.33° and sin θ/λ = 0.0922 per Å. Each element's sum is over its atoms in the calculated cell of 20, and holds their phases and thermal factors.

| Element | f (electrons) | Sum, real part | Imaginary part |
| --- | --- | --- | --- |
| K | 16.96 | 3.734 | 0.019 |
| As | 30.81 | −1.236 | −0.008 |
| Po | 79.96 | −9.082 | 0.082 |

Adding f times each sum gives |F| = 701.0 electrons. The line's strength is |F|² times the number of equivalent reflections, 2, times the Lorentz and polarisation factor (1 + cos²2θ)/(sin²θ·cos θ) = 96.2.

#### Lines

From 2θ = 3.1° to 70°, 154 distinct reflections reach 1% of the strongest for X-rays. These are the 150 strongest. Reflections that overlap are listed apart.

| h k l | d (Å) | 2θ (°) | Equivalents | X-ray F (electrons) | X-ray strength (strongest = 100) |
| --- | --- | --- | --- | --- | --- |
| 0 0 1 | 10.8448 | 8.15 | 2 | 63.9 | 3.4 |
| 0 1 −1 | 6.9074 | 12.81 | 2 | 70.0 | 1.6 |
| 1 1 0 | 6.5527 | 13.50 | 2 | 77.6 | 1.8 |
| 1 0 −1 | 6.0892 | 14.54 | 2 | 152.0 | 6.0 |
| 1 1 1 | 5.8042 | 15.25 | 2 | 117.8 | 3.2 |
| 1 1 −1 | 5.4312 | 16.31 | 2 | 163.7 | 5.5 |
| 0 0 2 | 5.4224 | 16.33 | 2 | 701.0 | 100.0 |
| 0 1 2 | 4.7184 | 18.79 | 2 | 192.2 | 5.6 |
| 0 1 −2 | 4.6135 | 19.22 | 2 | 174.1 | 4.4 |
| 1 0 2 | 4.5786 | 19.37 | 2 | 125.1 | 2.2 |
| 1 0 −2 | 4.3005 | 20.64 | 2 | 161.5 | 3.3 |
| 1 2 1 | 4.1010 | 21.65 | 2 | 187.7 | 4.0 |
| 1 2 −1 | 3.9311 | 22.60 | 2 | 101.4 | 1.1 |
| 1 −1 2 | 3.8866 | 22.86 | 2 | 158.2 | 2.5 |
| 2 1 0 | 3.8239 | 23.24 | 2 | 306.2 | 9.2 |
| 2 0 1 | 3.7058 | 23.99 | 2 | 174.5 | 2.8 |
| 0 0 3 | 3.6149 | 24.61 | 2 | 145.6 | 1.8 |
| 0 2 2 | 3.5422 | 25.12 | 2 | 475.6 | 18.9 |
| 2 1 −1 | 3.5225 | 25.26 | 2 | 173.0 | 2.5 |
| 1 −2 1 | 3.4581 | 25.74 | 2 | 225.9 | 4.0 |
| 1 0 3 | 3.3591 | 26.51 | 2 | 300.0 | 6.7 |
| 0 1 −3 | 3.3331 | 26.72 | 2 | 253.1 | 4.7 |
| 2 −1 0 | 3.3243 | 26.80 | 2 | 543.6 | 21.5 |
| 1 1 3 | 3.2706 | 27.25 | 2 | 180.7 | 2.3 |
| 2 1 2 | 3.2444 | 27.47 | 2 | 252.8 | 4.4 |
| 2 −1 1 | 3.2221 | 27.66 | 2 | 585.0 | 23.3 |
| 1 0 −3 | 3.1915 | 27.93 | 2 | 257.9 | 4.4 |
| −2 1 1 | 3.1364 | 28.43 | 2 | 555.6 | 19.8 |
| 1 1 −3 | 3.0694 | 29.07 | 2 | 632.6 | 24.5 |
| 1 3 0 | 3.0464 | 29.29 | 2 | 318.6 | 6.1 |
| 2 0 −2 | 3.0446 | 29.31 | 2 | 268.0 | 4.3 |
| 1 −2 2 | 3.0348 | 29.41 | 2 | 204.7 | 2.5 |
| −1 2 2 | 3.0041 | 29.72 | 2 | 154.4 | 1.4 |
| 1 3 1 | 2.9733 | 30.03 | 2 | 708.5 | 28.7 |
| 0 3 1 | 2.9565 | 30.20 | 2 | 142.3 | 1.1 |
| 2 2 2 | 2.9021 | 30.78 | 2 | 148.8 | 1.2 |
| 2 −1 2 | 2.8969 | 30.84 | 2 | 644.0 | 22.4 |
| 1 3 −1 | 2.8940 | 30.87 | 2 | 798.9 | 34.3 |
| 1 2 3 | 2.8603 | 31.25 | 2 | 452.3 | 10.7 |
| −2 1 2 | 2.7753 | 32.23 | 2 | 382.3 | 7.2 |
| 2 1 3 | 2.7337 | 32.73 | 2 | 205.9 | 2.0 |
| 1 3 2 | 2.7168 | 32.94 | 2 | 343.8 | 5.5 |
| 0 0 4 | 2.7112 | 33.01 | 2 | 185.8 | 1.6 |
| 1 2 −3 | 2.6921 | 33.25 | 2 | 283.5 | 3.7 |
| 2 3 0 | 2.6556 | 33.72 | 2 | 197.8 | 1.7 |
| 0 1 4 | 2.6179 | 34.22 | 2 | 162.3 | 1.1 |
| −2 2 1 | 2.5993 | 34.48 | 2 | 257.7 | 2.8 |
| −1 3 1 | 2.5868 | 34.65 | 2 | 216.8 | 2.0 |
| 0 1 −4 | 2.5816 | 34.72 | 2 | 300.4 | 3.8 |
| 1 −2 3 | 2.5774 | 34.78 | 2 | 266.1 | 2.9 |
| 2 3 −1 | 2.5397 | 35.31 | 2 | 169.2 | 1.2 |
| 2 −1 3 | 2.5078 | 35.78 | 2 | 188.3 | 1.4 |
| 1 0 −4 | 2.5056 | 35.81 | 2 | 163.5 | 1.0 |
| 3 0 −1 | 2.4607 | 36.49 | 2 | 332.5 | 4.1 |
| 1 −1 4 | 2.4538 | 36.59 | 2 | 167.2 | 1.0 |
| 2 3 2 | 2.4518 | 36.62 | 2 | 168.7 | 1.1 |
| 3 2 0 | 2.4508 | 36.64 | 2 | 268.1 | 2.7 |
| 3 2 1 | 2.4313 | 36.94 | 2 | 651.4 | 15.5 |
| 3 1 2 | 2.4206 | 37.11 | 2 | 263.9 | 2.5 |
| 1 −3 2 | 2.3916 | 37.58 | 2 | 219.1 | 1.7 |
| 1 3 3 | 2.3915 | 37.58 | 2 | 315.7 | 3.5 |
| −2 1 3 | 2.3904 | 37.60 | 2 | 195.6 | 1.3 |
| 3 0 2 | 2.3814 | 37.75 | 2 | 326.1 | 3.7 |
| 0 2 4 | 2.3592 | 38.11 | 2 | 509.9 | 8.8 |
| 3 2 −1 | 2.3518 | 38.24 | 2 | 463.7 | 7.3 |
| 2 3 −2 | 2.3232 | 38.73 | 2 | 271.8 | 2.4 |
| 2 1 4 | 2.2964 | 39.20 | 2 | 378.0 | 4.6 |
| 3 1 −2 | 2.2832 | 39.44 | 2 | 262.7 | 2.2 |
| −3 1 1 | 2.2754 | 39.58 | 2 | 196.5 | 1.2 |
| 1 3 −3 | 2.2721 | 39.63 | 2 | 345.3 | 3.7 |
| 2 3 3 | 2.2133 | 40.73 | 2 | 188.5 | 1.0 |
| 2 −2 3 | 2.1957 | 41.08 | 2 | 286.1 | 2.4 |
| 2 −3 0 | 2.1921 | 41.15 | 2 | 200.3 | 1.2 |
| 1 −2 4 | 2.1848 | 41.29 | 2 | 380.5 | 4.1 |
| 3 3 0 | 2.1842 | 41.30 | 2 | 211.3 | 1.3 |
| 3 2 −2 | 2.1713 | 41.56 | 2 | 196.3 | 1.1 |
| 2 −1 4 | 2.1523 | 41.94 | 2 | 309.3 | 2.6 |
| 2 0 −4 | 2.1503 | 41.98 | 2 | 224.8 | 1.4 |
| −1 3 3 | 2.1440 | 42.11 | 2 | 260.2 | 1.8 |
| −2 2 3 | 2.1304 | 42.39 | 2 | 324.8 | 2.8 |
| 1 0 5 | 2.1249 | 42.51 | 2 | 274.2 | 2.0 |
| 3 2 3 | 2.1055 | 42.92 | 2 | 453.2 | 5.4 |
| 0 1 −5 | 2.0985 | 43.07 | 2 | 217.8 | 1.2 |
| 1 −4 0 | 2.0851 | 43.36 | 2 | 704.6 | 12.7 |
| 1 3 4 | 2.0796 | 43.48 | 2 | 266.5 | 1.8 |
| 2 4 2 | 2.0505 | 44.13 | 2 | 218.9 | 1.2 |
| −1 4 1 | 2.0497 | 44.15 | 2 | 247.5 | 1.5 |
| 1 −4 1 | 2.0456 | 44.24 | 2 | 304.1 | 2.3 |
| 3 0 −3 | 2.0297 | 44.61 | 2 | 385.1 | 3.5 |
| 3 −1 3 | 2.0239 | 44.74 | 2 | 241.3 | 1.4 |
| −2 3 2 | 2.0187 | 44.86 | 2 | 239.7 | 1.4 |
| 1 1 −5 | 2.0145 | 44.96 | 2 | 512.6 | 6.2 |
| 0 3 −4 | 2.0012 | 45.28 | 2 | 210.4 | 1.0 |
| −1 1 5 | 1.9909 | 45.52 | 2 | 238.8 | 1.3 |
| 1 2 5 | 1.9880 | 45.59 | 2 | 280.4 | 1.8 |
| 2 4 −2 | 1.9655 | 46.15 | 2 | 251.5 | 1.4 |
| 2 3 4 | 1.9653 | 46.15 | 2 | 281.7 | 1.8 |
| 3 2 −3 | 1.9595 | 46.30 | 2 | 303.1 | 2.0 |
| 0 4 3 | 1.9561 | 46.38 | 2 | 219.2 | 1.1 |
| 3 1 4 | 1.9532 | 46.45 | 2 | 340.9 | 2.5 |
| −1 4 2 | 1.9497 | 46.54 | 2 | 461.3 | 4.6 |
| 1 −4 2 | 1.9427 | 46.72 | 2 | 529.6 | 6.0 |
| −3 1 3 | 1.9256 | 47.16 | 2 | 253.8 | 1.4 |
| 4 0 0 | 1.9245 | 47.19 | 2 | 303.8 | 1.9 |
| 0 4 −3 | 1.9113 | 47.54 | 2 | 287.3 | 1.7 |
| 3 4 1 | 1.8957 | 47.95 | 2 | 277.6 | 1.6 |
| 1 −2 5 | 1.8717 | 48.61 | 2 | 338.0 | 2.3 |
| −2 3 3 | 1.8585 | 48.97 | 2 | 402.9 | 3.1 |
| 3 4 −1 | 1.8507 | 49.19 | 2 | 272.9 | 1.4 |
| 4 −1 0 | 1.8136 | 50.27 | 2 | 263.3 | 1.3 |
| 3 1 −4 | 1.8123 | 50.31 | 2 | 338.3 | 2.1 |
| 3 0 −4 | 1.8047 | 50.53 | 2 | 294.6 | 1.6 |
| 1 −4 3 | 1.8020 | 50.61 | 2 | 299.9 | 1.6 |
| 4 3 1 | 1.7910 | 50.95 | 2 | 265.4 | 1.2 |
| 4 0 −2 | 1.7768 | 51.38 | 2 | 268.2 | 1.2 |
| −3 3 1 | 1.7656 | 51.73 | 2 | 266.2 | 1.2 |
| 4 2 −2 | 1.7613 | 51.87 | 2 | 293.2 | 1.5 |
| 3 4 3 | 1.7340 | 52.75 | 2 | 269.8 | 1.2 |
| 2 5 2 | 1.7324 | 52.80 | 2 | 364.0 | 2.2 |
| 2 −2 5 | 1.7171 | 53.31 | 2 | 330.6 | 1.7 |
| 0 2 6 | 1.6960 | 54.03 | 2 | 391.0 | 2.4 |
| −2 3 4 | 1.6887 | 54.28 | 2 | 296.7 | 1.3 |
| 1 5 3 | 1.6861 | 54.37 | 2 | 317.3 | 1.5 |
| −1 3 5 | 1.6815 | 54.53 | 2 | 259.7 | 1.0 |
| 4 3 −2 | 1.6643 | 55.14 | 2 | 336.4 | 1.7 |
| 4 −2 1 | 1.6549 | 55.48 | 2 | 479.7 | 3.4 |
| 2 4 −4 | 1.6409 | 55.99 | 2 | 425.5 | 2.6 |
| −4 2 1 | 1.6313 | 56.36 | 2 | 366.1 | 1.9 |
| 1 −2 6 | 1.6256 | 56.57 | 2 | 280.7 | 1.1 |
| 4 2 4 | 1.6222 | 56.70 | 2 | 325.6 | 1.5 |
| 0 5 −3 | 1.6164 | 56.92 | 2 | 325.9 | 1.5 |
| 3 0 −5 | 1.6047 | 57.37 | 2 | 428.4 | 2.5 |
| 2 3 6 | 1.5440 | 59.86 | 2 | 327.8 | 1.3 |
| 4 −2 3 | 1.5385 | 60.09 | 2 | 358.2 | 1.6 |
| 2 5 4 | 1.5363 | 60.19 | 2 | 311.8 | 1.2 |
| −2 3 5 | 1.5271 | 60.59 | 2 | 372.7 | 1.7 |
| 2 6 0 | 1.5232 | 60.76 | 2 | 366.1 | 1.6 |
| 2 6 1 | 1.5193 | 60.93 | 2 | 340.9 | 1.4 |
| 3 2 6 | 1.5115 | 61.28 | 2 | 295.5 | 1.0 |
| 5 3 1 | 1.4983 | 61.88 | 2 | 335.4 | 1.3 |
| 2 6 −1 | 1.4977 | 61.90 | 2 | 308.9 | 1.1 |
| 1 1 −7 | 1.4830 | 62.59 | 2 | 318.4 | 1.1 |
| 5 1 3 | 1.4788 | 62.79 | 2 | 354.2 | 1.4 |
| 4 5 0 | 1.4777 | 62.84 | 2 | 362.8 | 1.5 |
| 5 −1 1 | 1.4704 | 63.18 | 2 | 328.0 | 1.2 |
| 2 6 −2 | 1.4470 | 64.33 | 2 | 337.2 | 1.2 |
| 4 3 −4 | 1.4451 | 64.42 | 2 | 383.7 | 1.5 |
| 2 6 3 | 1.4305 | 65.16 | 2 | 330.8 | 1.1 |
| 0 5 −5 | 1.3815 | 67.78 | 2 | 391.3 | 1.4 |
| 3 −5 0 | 1.3695 | 68.46 | 2 | 439.7 | 1.8 |

### Limits

As a test, six supercells were drawn from the harmonic phonons' own distribution of displacements, with zero-point motion. This is the rms force that the harmonic constants miss in them, as a share of the whole, at the first of 100, 300 and 600 K where it passes 40%. A large share need not shift an element's mean frequency much.

| T (K) | All atoms of S55 | K | As | Po |
| --- | --- | --- | --- | --- |
| 600 | 52% | 53% | 42% | 56% |

Texture, absorption, anomalous scattering and diffuse scattering are left out. The peaks' angles have no error bar, since PET-MAD's relaxed structure is too far from DFT's for their lines to be compared. No thermal expansion could be calculated for S55, so its cell is the static one, and a warm sample's lines would shift. For these phonons DFT's structure of S55 was relaxed afresh in PET-MAD, which changed it by 11.5% in volume and up to 1.04 Å in an atom's place. Only the thermal motion and expansion come from the result, which can differ from the search's structure too. With the force constants interpolated between the supercell's own wave vectors, S55 has imaginary modes down to 0.54i THz, which are left out of any sum that meets them. At q = (0, 0, 1/2) in the conventional cell's reciprocal axes, interpolation gives 0.54i THz, and a supercell that holds that wave vector gives 0.23 THz. So that mode is an artefact of the interpolation. False softness tends to overstate the atoms' thermal motion, and makes other values that hang on the lowest modes less sure. In S55 52% of the rms force at 600 K isn't harmonic, so its values at that temperature and above are rough. No separate long-range electric term is added to the phonons, so the splitting of longitudinal from transverse optical modes is missing at Γ and rough near it. No neutron scattering length is tabulated for Po in pymatgen, so there is no neutron pattern.

## Local structure and the atoms' vibrations of polymorph S55

The potential here is PET-MAD (pet-mad-s v1.6.0), an open one that learned r²SCAN and covers these elements. It has no spin–orbit coupling, and no bar covers that. Po is given a mass of 208.98, and the heat and damage of radioactive decay are left out.

Total scattering and X-ray absorption fine structure see distances between atoms, blurred by vibration. Neighbours tend to move together, so the blur is less than their separate motions would give. For two atoms joined by the unit vector d, the mean square relative displacement is σ² = d·U₁·d + d·U₂·d − 2⟨(d·u₁)(d·u₂)⟩, where U is an atom's own mean square displacement and the last term is summed over all the phonons with their phases.

### Polymorph S55

The phonons are PET-MAD's, from a supercell of 140 atoms and a mesh of 12×10×8 wave vectors. Distances are those of its static structure, with no thermal expansion.

#### Near contacts

Each row is a set of contacts that symmetry makes equal, in the first shell of its two elements. Two elements are listed if their shortest distance is within 1.25 times the larger of their nearest-neighbour distances. A shell ends at the widest gap in their distances that begins within 1.35 times the shortest. σ² is in Å². The last column is the share of the two atoms' separate motion at 300 K that their moving together removes.

| Pair | Length (Å) | In the primitive cell | σ² at 20 K | σ² at 100 K | σ² at 200 K | σ² at 300 K | σ² at 450 K | σ² at 600 K | Correlation |
| --- | --- | --- | --- | --- | --- | --- | --- | --- | --- |
| K–As | 3.494 | 1 | 0.0068 | 0.0130 | 0.0239 | 0.0352 | 0.0523 | 0.0695 | 48% |
| K–As | 3.497 | 1 | 0.0067 | 0.0128 | 0.0235 | 0.0345 | 0.0514 | 0.0683 | 49% |
| K–As | 3.524 | 1 | 0.0072 | 0.0145 | 0.0269 | 0.0396 | 0.0590 | 0.0785 | 42% |
| K–As | 3.530 | 1 | 0.0074 | 0.0152 | 0.0282 | 0.0417 | 0.0621 | 0.0826 | 43% |
| K–As | 4.197 | 1 | 0.0076 | 0.0169 | 0.0317 | 0.0468 | 0.0698 | 0.0929 | 36% |
| K–As | 4.201 | 1 | 0.0076 | 0.0170 | 0.0317 | 0.0470 | 0.0700 | 0.0931 | 36% |
| K–As | 4.205 | 1 | 0.0073 | 0.0155 | 0.0287 | 0.0424 | 0.0632 | 0.0841 | 37% |
| K–As | 4.209 | 1 | 0.0074 | 0.0160 | 0.0298 | 0.0440 | 0.0656 | 0.0872 | 35% |
| K–Po | 3.652 | 1 | 0.0057 | 0.0111 | 0.0204 | 0.0301 | 0.0448 | 0.0596 | 61% |
| K–Po | 3.655 | 1 | 0.0058 | 0.0113 | 0.0207 | 0.0306 | 0.0456 | 0.0606 | 58% |
| K–Po | 3.660 | 1 | 0.0057 | 0.0111 | 0.0204 | 0.0302 | 0.0449 | 0.0597 | 61% |
| K–Po | 3.662 | 1 | 0.0058 | 0.0111 | 0.0205 | 0.0302 | 0.0450 | 0.0599 | 58% |
| K–Po | 3.692 | 1 | 0.0059 | 0.0119 | 0.0219 | 0.0324 | 0.0483 | 0.0642 | 62% |
| K–Po | 3.694 | 1 | 0.0060 | 0.0120 | 0.0223 | 0.0329 | 0.0490 | 0.0652 | 57% |
| K–Po | 3.697 | 1 | 0.0059 | 0.0119 | 0.0220 | 0.0325 | 0.0484 | 0.0643 | 57% |
| K–Po | 3.701 | 1 | 0.0060 | 0.0122 | 0.0225 | 0.0333 | 0.0496 | 0.0660 | 59% |
| K–Po | 3.727 | 1 | 0.0061 | 0.0124 | 0.0230 | 0.0340 | 0.0506 | 0.0673 | 52% |
| K–Po | 3.727 | 1 | 0.0061 | 0.0124 | 0.0230 | 0.0340 | 0.0507 | 0.0674 | 52% |
| K–Po | 3.746 | 1 | 0.0060 | 0.0121 | 0.0225 | 0.0332 | 0.0495 | 0.0658 | 51% |
| K–Po | 3.747 | 1 | 0.0060 | 0.0122 | 0.0227 | 0.0335 | 0.0500 | 0.0664 | 50% |
| K–Po | 3.756 | 1 | 0.0064 | 0.0138 | 0.0257 | 0.0381 | 0.0568 | 0.0756 | 50% |
| K–Po | 3.761 | 1 | 0.0065 | 0.0140 | 0.0263 | 0.0390 | 0.0581 | 0.0773 | 45% |
| K–Po | 3.778 | 1 | 0.0066 | 0.0143 | 0.0268 | 0.0397 | 0.0592 | 0.0787 | 48% |
| K–Po | 3.780 | 1 | 0.0064 | 0.0136 | 0.0254 | 0.0376 | 0.0560 | 0.0746 | 49% |
| K–Po | 3.786 | 1 | 0.0067 | 0.0150 | 0.0281 | 0.0417 | 0.0622 | 0.0828 | 44% |
| K–Po | 3.808 | 1 | 0.0067 | 0.0147 | 0.0276 | 0.0409 | 0.0610 | 0.0811 | 45% |
| K–Po | 3.829 | 1 | 0.0070 | 0.0161 | 0.0304 | 0.0452 | 0.0674 | 0.0897 | 43% |
| K–Po | 3.860 | 1 | 0.0070 | 0.0166 | 0.0313 | 0.0465 | 0.0694 | 0.0924 | 36% |
| K–Po | 3.862 | 1 | 0.0069 | 0.0161 | 0.0304 | 0.0451 | 0.0673 | 0.0896 | 40% |
| K–Po | 3.870 | 1 | 0.0073 | 0.0176 | 0.0334 | 0.0497 | 0.0742 | 0.0987 | 40% |
| K–Po | 3.871 | 1 | 0.0070 | 0.0165 | 0.0312 | 0.0463 | 0.0691 | 0.0919 | 40% |
| K–Po | 3.886 | 1 | 0.0072 | 0.0174 | 0.0330 | 0.0489 | 0.0731 | 0.0973 | 34% |
| K–Po | 3.888 | 1 | 0.0071 | 0.0170 | 0.0322 | 0.0478 | 0.0714 | 0.0950 | 40% |
| K–Po | 3.892 | 1 | 0.0074 | 0.0184 | 0.0350 | 0.0520 | 0.0776 | 0.1034 | 38% |
| K–Po | 3.935 | 1 | 0.0073 | 0.0180 | 0.0342 | 0.0507 | 0.0757 | 0.1008 | 35% |
| K–Po | 3.970 | 1 | 0.0076 | 0.0191 | 0.0364 | 0.0540 | 0.0807 | 0.1075 | 33% |
| As–As | 2.408 | 1 | 0.0020 | 0.0022 | 0.0030 | 0.0041 | 0.0059 | 0.0077 | 95% |
| As–As | 2.408 | 1 | 0.0020 | 0.0022 | 0.0030 | 0.0041 | 0.0059 | 0.0077 | 95% |
| Po–As | 2.776 | 1 | 0.0022 | 0.0033 | 0.0055 | 0.0080 | 0.0118 | 0.0156 | 88% |
| Po–As | 2.781 | 1 | 0.0023 | 0.0033 | 0.0056 | 0.0081 | 0.0119 | 0.0158 | 87% |
| Po–As | 2.787 | 1 | 0.0023 | 0.0034 | 0.0058 | 0.0085 | 0.0125 | 0.0166 | 84% |
| Po–As | 2.791 | 1 | 0.0023 | 0.0034 | 0.0058 | 0.0085 | 0.0125 | 0.0166 | 83% |
| Po–As | 2.802 | 1 | 0.0023 | 0.0034 | 0.0057 | 0.0083 | 0.0122 | 0.0162 | 84% |
| Po–As | 2.802 | 1 | 0.0023 | 0.0033 | 0.0056 | 0.0080 | 0.0118 | 0.0157 | 85% |
| Po–As | 2.810 | 1 | 0.0023 | 0.0033 | 0.0056 | 0.0081 | 0.0120 | 0.0159 | 83% |
| Po–As | 2.811 | 1 | 0.0023 | 0.0032 | 0.0055 | 0.0079 | 0.0116 | 0.0154 | 84% |
| Po–Po | 3.119 | 1 | 0.0022 | 0.0047 | 0.0089 | 0.0132 | 0.0196 | 0.0261 | 74% |
| Po–Po | 3.119 | 1 | 0.0023 | 0.0048 | 0.0091 | 0.0135 | 0.0202 | 0.0269 | 74% |
| Po–Po | 3.182 | 1 | 0.0024 | 0.0056 | 0.0107 | 0.0159 | 0.0237 | 0.0316 | 66% |
| Po–Po | 3.190 | 1 | 0.0026 | 0.0062 | 0.0118 | 0.0176 | 0.0263 | 0.0350 | 64% |
| Po–Po | 3.205 | 1 | 0.0027 | 0.0067 | 0.0128 | 0.0190 | 0.0284 | 0.0378 | 60% |
| Po–Po | 3.206 | 1 | 0.0027 | 0.0068 | 0.0131 | 0.0195 | 0.0291 | 0.0388 | 60% |
| Po–Po | 3.267 | 1 | 0.0024 | 0.0054 | 0.0103 | 0.0152 | 0.0228 | 0.0303 | 65% |
| Po–Po | 3.271 | 1 | 0.0024 | 0.0054 | 0.0101 | 0.0150 | 0.0225 | 0.0299 | 65% |
| Po–Po | 3.328 | 1 | 0.0031 | 0.0081 | 0.0157 | 0.0234 | 0.0350 | 0.0466 | 55% |
| Po–Po | 3.341 | 1 | 0.0031 | 0.0082 | 0.0157 | 0.0235 | 0.0351 | 0.0467 | 54% |
| Po–Po | 3.364 | 1 | 0.0031 | 0.0086 | 0.0166 | 0.0247 | 0.0369 | 0.0492 | 51% |
| Po–Po | 3.365 | 1 | 0.0032 | 0.0088 | 0.0171 | 0.0255 | 0.0381 | 0.0508 | 50% |
| Po–Po | 3.403 | 1 | 0.0033 | 0.0092 | 0.0178 | 0.0266 | 0.0398 | 0.0530 | 48% |
| Po–Po | 3.412 | 1 | 0.0029 | 0.0075 | 0.0144 | 0.0214 | 0.0320 | 0.0427 | 56% |
| Po–Po | 3.415 | 1 | 0.0028 | 0.0070 | 0.0134 | 0.0200 | 0.0299 | 0.0398 | 58% |
| Po–Po | 3.418 | 1 | 0.0030 | 0.0080 | 0.0154 | 0.0230 | 0.0344 | 0.0458 | 54% |
| Po–Po | 3.420 | 1 | 0.0035 | 0.0101 | 0.0197 | 0.0294 | 0.0440 | 0.0587 | 43% |
| Po–Po | 3.432 | 1 | 0.0034 | 0.0096 | 0.0186 | 0.0278 | 0.0415 | 0.0553 | 46% |
| Po–Po | 3.433 | 1 | 0.0029 | 0.0077 | 0.0148 | 0.0221 | 0.0330 | 0.0439 | 55% |
| Po–Po | 3.453 | 1 | 0.0036 | 0.0105 | 0.0205 | 0.0305 | 0.0457 | 0.0609 | 41% |

Where a shell is narrow, a measurement sees its thermal σ² and the static variance of its lengths added together. By kind, and split at any gap of over 0.2 Å, these are:

| Pair | Contacts in the primitive cell | Mean length (Å) | Static variance (Å²) | Thermal σ² at 20 K (Å²) | At 300 K | Range of lengths (Å) | Range of σ² at 300 K |
| --- | --- | --- | --- | --- | --- | --- | --- |
| K–As from 3.49 Å | 4 | 3.511 | 0.0003 | 0.0070 | 0.0378 | 3.494 to 3.530 | 0.0345 to 0.0417 |
| K–As from 4.20 Å | 4 | 4.203 | 0.0000 | 0.0075 | 0.0451 | 4.197 to 4.209 | 0.0424 to 0.0470 |
| K–Po | 28 | 3.782 | 0.0081 | 0.0065 | 0.0396 | 3.652 to 3.970 | 0.0301 to 0.0540 |
| As–As | 2 | 2.408 | 0.0000 | 0.0020 | 0.0041 | 2.408 to 2.408 | 0.0041 to 0.0041 |
| Po–As | 8 | 2.795 | 0.0002 | 0.0023 | 0.0082 | 2.776 to 2.811 | 0.0079 to 0.0085 |
| Po–Po | 20 | 3.317 | 0.0120 | 0.0029 | 0.0213 | 3.119 to 3.453 | 0.0132 to 0.0305 |

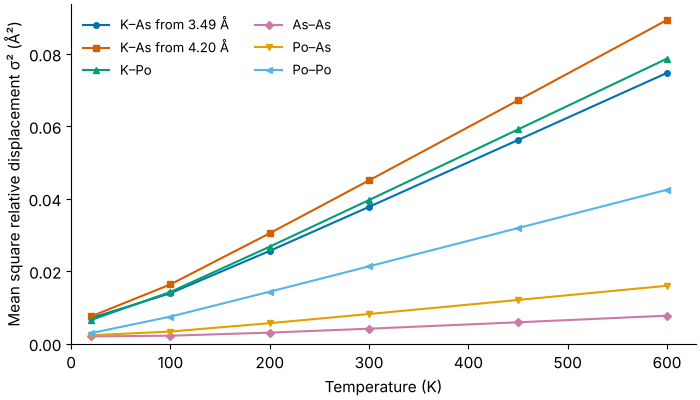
The mean σ² of each kind of near contact in S55. A stiff bond has a small value that rises slowly.

#### Pair distribution

Every pair within 13.5 Å adds a Gaussian of variance σ² at its distance. With ρᵢⱼ(r) the pairs of two elements per Å and per atom, each counted from both of its atoms, ρ the atoms per Å³ and w an element's weight, G(r) = Σ wᵢ·wⱼ·ρᵢⱼ(r)/(⟨w⟩²·r) − 4πr·ρ. Here ρ = 1/43.549. For X-rays w is taken as the atomic number. At 300 K, in 1/Å²:

| r (Å) | X-rays |
| --- | --- |
| 1.20 | −0.35 |
| 1.30 | −0.38 |
| 1.40 | −0.40 |
| 1.50 | −0.43 |
| 1.60 | −0.46 |
| 1.70 | −0.49 |
| 1.80 | −0.52 |
| 1.90 | −0.55 |
| 2.00 | −0.58 |
| 2.10 | −0.61 |
| 2.20 | −0.63 |
| 2.30 | −0.62 |
| 2.40 | −0.54 |
| 2.50 | −0.66 |
| 2.60 | −0.65 |
| 2.70 | −0.21 |
| 2.80 | 0.15 |
| 2.90 | −0.20 |
| 3.00 | −0.15 |
| 3.10 | 0.59 |
| 3.20 | 1.29 |
| 3.30 | 1.53 |
| 3.40 | 1.30 |
| 3.50 | 0.79 |
| 3.60 | 0.31 |
| 3.70 | 0.05 |
| 3.80 | −0.07 |
| 3.90 | −0.24 |
| 4.00 | −0.43 |
| 4.10 | −0.48 |
| 4.20 | −0.33 |
| 4.30 | −0.11 |
| 4.40 | 0.09 |
| 4.50 | 0.26 |
| 4.60 | 0.32 |
| 4.70 | 0.14 |
| 4.80 | −0.23 |
| 4.90 | −0.62 |
| 5.00 | −0.93 |
| 5.10 | −1.12 |
| 5.20 | −1.20 |
| 5.30 | −1.18 |
| 5.40 | −1.07 |
| 5.50 | −0.92 |
| 5.60 | −0.76 |
| 5.70 | −0.62 |
| 5.80 | −0.50 |
| 5.90 | −0.37 |
| 6.00 | −0.20 |
| 6.10 | 0.01 |
| 6.20 | 0.24 |
| 6.30 | 0.49 |
| 6.40 | 0.71 |
| 6.50 | 0.81 |
| 6.60 | 0.84 |
| 6.70 | 0.93 |
| 6.80 | 1.08 |
| 6.90 | 1.20 |
| 7.00 | 1.22 |
| 7.10 | 1.14 |
| 7.20 | 1.07 |
| 7.30 | 1.10 |
| 7.40 | 1.17 |
| 7.50 | 1.08 |
| 7.60 | 0.69 |
| 7.70 | 0.10 |
| 7.80 | −0.49 |
| 7.90 | −0.95 |
| 8.00 | −1.23 |

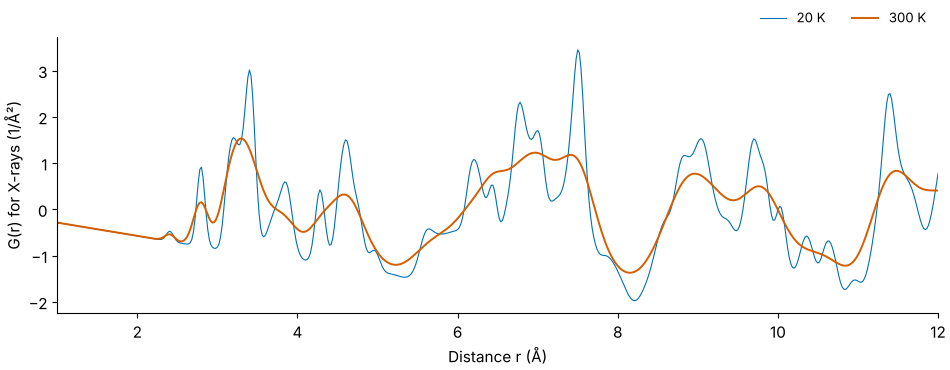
The reduced pair distribution function of S55 at 20 and 300 K, weighted for X-rays. The peaks' widths come from harmonic vibration alone, with no instrument's blur.

#### Kinetic energies and isotopes

An atom's kinetic energy K is half of its share of every mode's energy, and its mean force constant is its mass times its mean square angular frequency. K exceeds the classical 3kT/2 by an amount that, when hot, goes as the force constant over the mass, so among one element's sites the stiffest draws the heavy isotopes most. Modes too soft to count elsewhere are given their classical energy here. For a nominal isotope one unit heavier than the element's mean mass m, whether or not it has one, ln β = (K/kT − 3/2)/(m + 1), to first order in the mass. For the first site below at 300 K that is (39.362/25.852 − 1.5)/(39.10 + 1) = 0.56×10⁻³. Between two phases at equilibrium the difference of their 1000 ln β is the vibrational part of the fractionation, per thousand. In the heaviest elements the nucleus's size matters more.

| Element | Atoms | Nearest neighbour (Å) | K at 20 K (meV) | K at 300 K | K at 600 K | Force constant (N/m) | 1000 ln β at 300 K | At 600 K |
| --- | --- | --- | --- | --- | --- | --- | --- | --- |
| K | 1 | 3.524 | 7.983 | 39.362 | 77.849 | 18 | 0.56 | 0.14 |
| K | 1 | 3.497 | 8.061 | 39.369 | 77.852 | 18 | 0.57 | 0.14 |
| K | 1 | 3.530 | 7.810 | 39.341 | 77.838 | 18 | 0.54 | 0.14 |
| K | 1 | 3.494 | 8.062 | 39.368 | 77.852 | 18 | 0.57 | 0.14 |
| As | 1 | 2.408 | 12.363 | 40.350 | 78.350 | 95 | 0.80 | 0.20 |
| As | 1 | 2.408 | 12.222 | 40.315 | 78.332 | 92 | 0.78 | 0.20 |
| As | 1 | 2.408 | 12.319 | 40.339 | 78.344 | 94 | 0.80 | 0.20 |
| As | 1 | 2.408 | 12.260 | 40.326 | 78.338 | 93 | 0.79 | 0.20 |
| Po | 1 | 3.119 | 5.038 | 38.997 | 77.666 | 36 | not calculated | not calculated |
| Po | 1 | 2.791 | 5.301 | 39.043 | 77.689 | 44 | not calculated | not calculated |
| Po | 1 | 2.811 | 5.674 | 39.086 | 77.711 | 51 | not calculated | not calculated |
| Po | 1 | 3.119 | 5.030 | 38.997 | 77.666 | 36 | not calculated | not calculated |
| Po | 1 | 2.787 | 5.204 | 39.033 | 77.684 | 42 | not calculated | not calculated |
| Po | 1 | 2.810 | 5.598 | 39.077 | 77.706 | 50 | not calculated | not calculated |
| Po | 1 | 3.119 | 5.135 | 39.008 | 77.671 | 38 | not calculated | not calculated |
| Po | 1 | 2.776 | 5.243 | 39.047 | 77.691 | 45 | not calculated | not calculated |
| Po | 1 | 2.802 | 5.578 | 39.075 | 77.705 | 49 | not calculated | not calculated |
| Po | 1 | 3.119 | 5.038 | 38.997 | 77.666 | 36 | not calculated | not calculated |
| Po | 1 | 2.781 | 5.319 | 39.053 | 77.694 | 46 | not calculated | not calculated |
| Po | 1 | 2.802 | 5.626 | 39.082 | 77.709 | 51 | not calculated | not calculated |

### Limits

As a test, six supercells were drawn from the harmonic phonons' own distribution of displacements, with zero-point motion. This is the rms force that the harmonic constants miss in them, as a share of the whole, at the first of 100, 300 and 600 K where it passes 40%. A large share need not shift an element's mean frequency much.

| T (K) | All atoms of S55 | K | As | Po |
| --- | --- | --- | --- | --- |
| 600 | 52% | 53% | 42% | 56% |

The motion is harmonic, so the peaks are symmetric. These values have no error bar of their own. For these phonons DFT's structure of S55 was relaxed afresh in PET-MAD, which changed it by 11.5% in volume and up to 1.04 Å in an atom's place. The phonons are those of the result, which can differ from the search's structure too. With the force constants interpolated between the supercell's own wave vectors, S55 has imaginary modes down to 0.54i THz, which are left out of any sum that meets them. At q = (0, 0, 1/2) in the conventional cell's reciprocal axes, interpolation gives 0.54i THz, and a supercell that holds that wave vector gives 0.23 THz. So that mode is an artefact of the interpolation. False softness tends to overstate the atoms' thermal motion, and makes other values that hang on the lowest modes less sure. In S55 52% of the rms force at 600 K isn't harmonic, so its values at that temperature and above are rough. No separate long-range electric term is added to the phonons, so the splitting of longitudinal from transverse optical modes is missing at Γ and rough near it. No neutron scattering length is tabulated for Po in pymatgen, so no G(r) is given for neutrons.
